# Simulated properties of KLuBr4, polymorph S7

The nominal charges in KLuBr4 are K +1, Lu +3 and Br -1. A structure search gave the polymorphs and their orderings their names. “The learned potential” is the interatomic potential of that search. These logs supplement a report on the compound, whose other calculations supply the inputs that aren't derived here.

S7, an ordered state, as relaxed in r²SCAN+rVV10 with no U, in fractional coordinates:
P21/c; a 6.860, b 8.303, c 14.496, α 90.0, β 93.1, γ 90.0
K 4e 0.294 0.168 0.729
Lu 4e 0.748 0.412 0.436
Br 4e 0.426 0.863 0.606
Br 4e 0.089 0.285 0.508
Br 4e 0.587 0.403 0.611
Br 4e 0.858 0.040 0.764
K has 7 Br at 3.24–3.56 Å; Lu has 6 Br at 2.63–2.85 Å.
By those neighbours, the K polyhedra share corners and edges with one another and form sheets; the Lu polyhedra share edges with one another and form chains. All the bonds between cations and anions together form a three-dimensional network.

A calculation below may use another cell or other axes, or relax the structure again.

## Thermal expansion and heat capacity of polymorph S7

The phonons here are calculated in the learned interatomic potential that was used for the structure search.

A harmonic crystal doesn't expand. A real one does because its frequencies change with strain, so that straining it can lower the phonons' free energy at the cost of some elastic energy. Two routes are taken. The first expands to first order about the static structure, which gives every direction. The second finds the least of the free energy over several volumes, which also gives the bulk modulus against temperature, but it keeps the static shape of the cell at each volume. Neither includes the change of frequency that the phonons' own amplitudes bring.

### Polymorph S7

The structure (P2_1/c, 24 atoms) was taken from DFT and relaxed again in the learned potential, since phonons need a structure at rest in the forces that are used. Its volume went from 34.352 to 34.435 Å³ per atom, a change of 0.2%, and the furthest that an atom moved within the cell was 0.042 Å. The conventional cell is then a = 6.832, b = 8.306 and c = 14.588 Å, with α = 90.0°, β = 93.3° and γ = 90.0°.

The force constants come from moving each of the 24 atoms of the primitive cell by ±0.02 Å along three axes, in a supercell of 192 atoms whose shortest repeat is 19.4 Å. On a mesh of 12×10×6 wave vectors, which avoids Γ, the frequencies reach 6.27 THz and average 3.04 THz. As interpolated, the lowest is imaginary, at 0.29i THz, and the 0.18% of the modes that are imaginary or under 0.1 THz are left out of every sum.

The softest interpolated modes were calculated again in supercells that hold their wave vectors, which are given in the conventional cell's reciprocal axes.

| q | Atoms in the supercell | Lowest mode as interpolated (THz) | Calculated directly (THz) |
| --- | --- | --- | --- |
| (−1/24, 1/24, −5/12) | 576 | 0.29i | 0.29 |
| (0, 0, 1/2) | 48 | 0.18i | 0.39 |
| (0, 1/8, 3/8) | 192 | 0.28i | 0.24 |

The mesh's modes are spread as follows, per atom of the crystal. Each mode is divided among the elements by their shares of its kinetic energy.

| Frequency (THz) | All | K | Br | Lu |
| --- | --- | --- | --- | --- |
| 0.00 to 0.21 | 0.0069 | 0.0005 | 0.0041 | 0.0023 |
| 0.21 to 0.42 | 0.0294 | 0.0022 | 0.0179 | 0.0093 |
| 0.42 to 0.63 | 0.0774 | 0.0057 | 0.0493 | 0.0224 |
| 0.63 to 0.84 | 0.1019 | 0.0063 | 0.0674 | 0.0281 |
| 0.84 to 1.05 | 0.0941 | 0.0065 | 0.0641 | 0.0234 |
| 1.05 to 1.25 | 0.1081 | 0.0103 | 0.0794 | 0.0185 |
| 1.25 to 1.46 | 0.1285 | 0.0167 | 0.0935 | 0.0183 |
| 1.46 to 1.67 | 0.1744 | 0.0157 | 0.1292 | 0.0295 |
| 1.67 to 1.88 | 0.1503 | 0.0116 | 0.1136 | 0.0252 |
| 1.88 to 2.09 | 0.1381 | 0.0186 | 0.1002 | 0.0193 |
| 2.09 to 2.30 | 0.1353 | 0.0162 | 0.0958 | 0.0232 |
| 2.30 to 2.51 | 0.1988 | 0.0189 | 0.1474 | 0.0326 |
| 2.51 to 2.72 | 0.1218 | 0.0123 | 0.0841 | 0.0254 |
| 2.72 to 2.93 | 0.0367 | 0.0067 | 0.0267 | 0.0032 |
| 2.93 to 3.14 | 0.1299 | 0.0798 | 0.0453 | 0.0047 |
| 3.14 to 3.35 | 0.1135 | 0.0707 | 0.0396 | 0.0033 |
| 3.35 to 3.55 | 0.0836 | 0.0477 | 0.0342 | 0.0017 |
| 3.55 to 3.76 | 0.1014 | 0.0154 | 0.0816 | 0.0044 |
| 3.76 to 3.97 | 0.1674 | 0.0536 | 0.1073 | 0.0065 |
| 3.97 to 4.18 | 0.2035 | 0.0589 | 0.1359 | 0.0087 |
| 4.18 to 4.39 | 0.0278 | 0.0099 | 0.0169 | 0.0010 |
| 4.39 to 4.60 | 0.0231 | 0.0010 | 0.0199 | 0.0022 |
| 4.60 to 4.81 | 0.1164 | 0.0065 | 0.0907 | 0.0193 |
| 4.81 to 5.02 | 0.0271 | 0.0012 | 0.0199 | 0.0060 |
| 5.02 to 5.23 | 0.1553 | 0.0021 | 0.1144 | 0.0388 |
| 5.23 to 5.44 | 0.0127 | 0.0003 | 0.0084 | 0.0040 |
| 5.44 to 5.65 | 0.1204 | 0.0015 | 0.0758 | 0.0430 |
| 5.65 to 5.85 | 0.0530 | 0.0007 | 0.0335 | 0.0188 |
| 5.85 to 6.06 | 0.0947 | 0.0013 | 0.0615 | 0.0319 |
| 6.06 to 6.27 | 0.0639 | 0.0011 | 0.0397 | 0.0231 |

#### Heat capacity and entropy

With x = hν/kT, a mode adds k·x²eˣ/(eˣ − 1)² to the heat capacity, k[x/(eˣ − 1) − ln(1 − e⁻ˣ)] to the entropy, and hν/2 + kT ln(1 − e⁻ˣ) to the free energy. These are averaged over the mesh, and given per atom. The mean square frequency is 11.79 THz², which corresponds to a Debye temperature of (h/k)·√(5⟨ν²⟩/3) = 213 K.

| T (K) | Free energy (meV) | Energy (meV) | Entropy (k) | Cv (k) | Cv (J/(g K)) |
| --- | --- | --- | --- | --- | --- |
| 0 | 18.85 | 18.85 | 0.0000 | 0.0000 | 0.0000 |
| 30 | 18.29 | 19.85 | 0.6042 | 0.9578 | 0.0895 |
| 40 | 17.62 | 20.83 | 0.9309 | 1.3221 | 0.1236 |
| 50 | 16.68 | 22.11 | 1.2599 | 1.6287 | 0.1522 |
| 75 | 13.12 | 26.24 | 2.0304 | 2.1567 | 0.2016 |
| 100 | 8.01 | 31.23 | 2.6952 | 2.4506 | 0.2291 |
| 125 | 1.58 | 36.71 | 3.2618 | 2.6196 | 0.2449 |
| 150 | −5.99 | 42.48 | 3.7493 | 2.7229 | 0.2545 |
| 200 | −23.94 | 54.48 | 4.5500 | 2.8348 | 0.2650 |
| 250 | −44.97 | 66.83 | 5.1892 | 2.8902 | 0.2702 |
| 300 | −68.50 | 79.35 | 5.7191 | 2.9213 | 0.2731 |
| 350 | −94.14 | 91.98 | 6.1710 | 2.9404 | 0.2749 |
| 400 | −121.59 | 104.68 | 6.5645 | 2.9529 | 0.2760 |
| 450 | −150.64 | 117.42 | 6.9128 | 2.9616 | 0.2768 |
| 500 | −181.11 | 130.20 | 7.2252 | 2.9678 | 0.2774 |
| 600 | −245.78 | 155.81 | 7.7670 | 2.9759 | 0.2782 |
| 700 | −314.74 | 181.48 | 8.2262 | 2.9809 | 0.2786 |
| 800 | −387.38 | 207.18 | 8.6245 | 2.9841 | 0.2789 |
| 900 | −463.24 | 232.90 | 8.9761 | 2.9863 | 0.2792 |
| 1000 | −541.97 | 258.65 | 9.2908 | 2.9879 | 0.2793 |

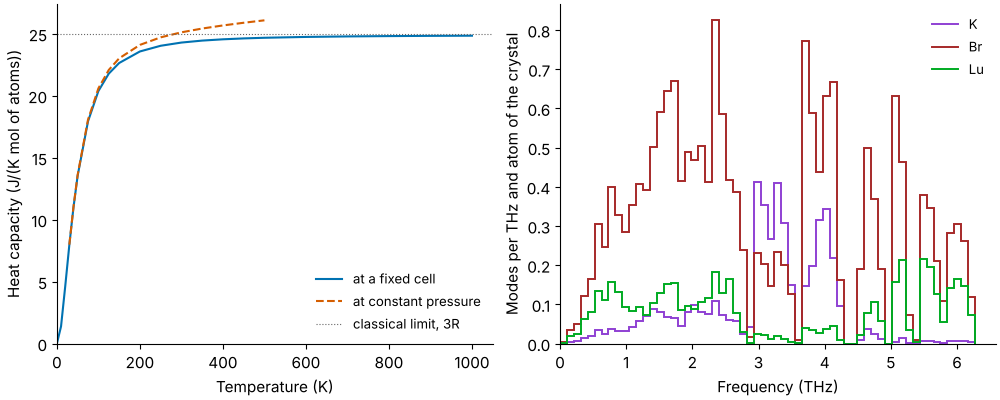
The lattice's heat capacity in S7 (left), and the density of the phonons from which it comes, divided among the elements by their shares of each mode's kinetic energy (right). The curve at constant pressure ends before the strain from warming passes 1.7% in the mean or 3% in one direction.

#### Stiffness

The cell was strained by ±0.6% in each of the six Voigt directions, with shears as engineering strains, and its atoms were relaxed each time. x, y and z are the Cartesian axes in which the conventional cell's unit vectors are a = (1.000, 0.000, −0.001), b = (0.000, 1.000, 0.000), c = (−0.056, 0.000, 0.998). Stresses are in GPa, and positive in tension.

| Strain | xx | yy | zz | yz | xz | xy | Energy (meV/atom) | Largest shift (Å) |
| --- | --- | --- | --- | --- | --- | --- | --- | --- |
| +xx | 0.157 | 0.043 | 0.059 | 0.000 | −0.011 | 0.000 | 0.106 | 0.014 |
| −xx | −0.162 | −0.044 | −0.061 | 0.000 | 0.009 | 0.000 | 0.104 | 0.013 |
| +yy | 0.043 | 0.074 | 0.056 | 0.000 | −0.008 | 0.000 | 0.052 | 0.019 |
| −yy | −0.045 | −0.076 | −0.059 | 0.000 | 0.007 | 0.000 | 0.052 | 0.018 |
| +zz | 0.059 | 0.056 | 0.086 | 0.000 | 0.008 | 0.000 | 0.060 | 0.018 |
| −zz | −0.062 | −0.058 | −0.089 | 0.000 | −0.011 | 0.000 | 0.060 | 0.018 |
| +yz | −0.001 | 0.000 | −0.001 | 0.040 | −0.001 | −0.002 | 0.029 | 0.008 |
| −yz | −0.001 | 0.000 | −0.001 | −0.040 | −0.001 | 0.002 | 0.029 | 0.008 |
| +xz | −0.011 | −0.007 | 0.009 | 0.000 | 0.040 | 0.000 | 0.029 | 0.012 |
| −xz | 0.010 | 0.008 | −0.009 | 0.000 | −0.043 | 0.000 | 0.032 | 0.012 |
| +xy | 0.000 | 0.000 | 0.000 | −0.002 | 0.000 | 0.026 | 0.020 | 0.011 |
| −xy | 0.000 | 0.000 | 0.000 | 0.002 | 0.000 | −0.026 | 0.020 | 0.011 |

Each column of the stiffness is the difference between two such stresses over 0.012. So C₁₁ = (0.157 − (−0.162))/0.012 = 26.6 GPa. Making the matrix symmetric and giving it the relaxed structure's symmetry changes no entry by more than 0.1 GPa.

| C (GPa) | xx | yy | zz | yz | xz | xy |
| --- | --- | --- | --- | --- | --- | --- |
| xx | 26.6 | 7.3 | 10.0 | 0.0 | −1.7 | 0.0 |
| yy | 7.3 | 12.5 | 9.5 | 0.0 | −1.2 | 0.0 |
| zz | 10.0 | 9.5 | 14.6 | 0.0 | 1.5 | 0.0 |
| yz | 0.0 | 0.0 | 0.0 | 6.6 | 0.0 | −0.4 |
| xz | −1.7 | −1.2 | 1.5 | 0.0 | 6.9 | 0.0 |
| xy | 0.0 | 0.0 | 0.0 | −0.4 | 0.0 | 4.3 |

Its least eigenvalue is 2.8 GPa, so it resists every strain. Its inverse is the compliance S, and one over the sum of S's upper left nine entries is the static bulk modulus under even pressure, 10.9 GPa.

#### Grüneisen parameters

The force constants were calculated again in each of the twelve strained cells. A mode with eigenvector e and angular frequency ω then has γᵢ = −⟨e|∂D/∂εᵢ|e⟩/(2ω²) = −∂ln ω/∂εᵢ, where D is the dynamical matrix, and its volume parameter is the mean of γ along x, y and z. The optical modes at Γ are these. Each tensor is given the relaxed structure's symmetry, since a supercell can have less. Modes within 0.005 THz share their mean. No separate long-range electric term is added to the phonons, so the splitting of longitudinal from transverse optical modes is missing at Γ and rough near it.

| Mode | THz | Mostly | γ xx | γ yy | γ zz | γ volume |
| --- | --- | --- | --- | --- | --- | --- |
| 4 | 0.58 | Br 64% | 1.82 | −1.94 | −0.19 | −0.10 |
| 5 | 0.72 | Br 57% | 2.46 | 3.20 | 1.84 | 2.50 |
| 6 | 0.82 | Br 73% | 2.00 | 3.69 | 2.40 | 2.70 |
| 7 | 0.88 | Br 64% | 3.76 | 1.58 | 4.63 | 3.32 |
| 8 | 1.11 | Br 70% | 1.76 | 3.62 | 2.21 | 2.53 |
| 9 | 1.22 | Br 81% | 1.15 | 2.00 | 1.22 | 1.45 |
| 10 | 1.27 | Br 92% | 3.70 | 1.20 | 2.85 | 2.58 |
| 11 | 1.29 | Br 78% | 1.02 | 0.23 | 0.40 | 0.55 |
| 12 | 1.37 | Br 82% | 1.10 | −0.08 | 1.29 | 0.77 |
| 13 | 1.51 | Br 77% | 2.02 | 2.27 | 1.59 | 1.96 |
| 14 | 1.55 | Br 82% | 1.19 | 0.55 | 0.89 | 0.88 |
| 15 | 1.56 | Br 77% | 1.19 | 0.55 | 0.89 | 0.88 |
| 16 | 1.60 | Br 65% | 1.18 | 0.53 | 0.56 | 0.76 |
| 17 | 1.70 | Br 82% | 1.31 | 0.43 | 0.62 | 0.79 |
| 18 | 1.77 | Br 62% | 0.63 | 0.64 | 0.14 | 0.47 |
| 19 | 1.79 | Br 80% | 1.52 | 1.21 | 1.04 | 1.26 |
| 20 | 1.79 | Br 82% | 1.52 | 1.21 | 1.04 | 1.26 |
| 21 | 1.86 | Br 89% | 1.35 | 1.33 | 1.09 | 1.25 |
| 22 | 1.89 | Br 59% | 0.36 | 0.89 | 0.91 | 0.72 |
| 23 | 2.03 | Br 72% | −0.03 | 0.35 | 0.21 | 0.18 |
| 24 | 2.05 | Br 60% | 1.18 | 0.69 | 0.75 | 0.87 |
| 25 | 2.06 | Br 72% | 1.18 | 0.69 | 0.75 | 0.87 |
| 26 | 2.14 | Br 72% | 0.63 | 0.87 | 0.62 | 0.71 |
| 27 | 2.20 | Br 65% | 1.40 | 1.65 | 1.55 | 1.53 |
| 28 | 2.27 | Br 82% | 0.07 | 0.36 | 0.05 | 0.16 |
| 29 | 2.32 | Br 85% | 0.12 | 0.25 | 0.42 | 0.26 |
| 30 | 2.35 | Br 61% | 0.28 | 0.39 | 0.52 | 0.40 |
| 31 | 2.35 | Br 55% | 0.65 | 0.29 | 0.09 | 0.34 |
| 32 | 2.50 | Br 75% | 1.59 | −0.03 | 0.96 | 0.84 |
| 33 | 2.58 | Br 55% | 0.78 | 0.69 | 0.65 | 0.71 |
| 34 | 2.59 | Br 88% | 0.78 | 0.69 | 0.65 | 0.71 |
| 35 | 2.63 | Lu 50% | 0.04 | 0.12 | 0.22 | 0.13 |
| 36 | 2.80 | Br 90% | 0.92 | 0.72 | 0.81 | 0.82 |
| 37 | 2.88 | K 70% | 1.72 | 2.33 | 2.83 | 2.29 |
| 38 | 2.91 | K 79% | 2.23 | 2.39 | 2.68 | 2.43 |
| 39 | 3.00 | K 58% | 2.06 | 2.32 | 2.54 | 2.31 |
| 40 | 3.23 | K 65% | 1.71 | 2.43 | 1.88 | 2.01 |
| 41 | 3.23 | K 62% | 1.71 | 2.43 | 1.88 | 2.01 |
| 42 | 3.26 | K 54% | 1.27 | 2.74 | 1.23 | 1.75 |
| 43 | 3.37 | K 58% | 2.20 | 2.38 | 1.90 | 2.16 |
| 44 | 3.42 | K 56% | 1.36 | 1.77 | 1.06 | 1.40 |
| 45 | 3.67 | Br 82% | 0.73 | 0.25 | 0.12 | 0.37 |
| 46 | 3.70 | Br 86% | 0.88 | 0.13 | 0.28 | 0.43 |
| 47 | 3.72 | Br 88% | 0.49 | 0.31 | 0.48 | 0.43 |
| 48 | 3.76 | Br 95% | 0.36 | 0.02 | 0.24 | 0.21 |
| 49 | 3.80 | K 54% | 0.73 | 1.77 | 0.89 | 1.13 |
| 50 | 3.94 | K 76% | 1.10 | 2.53 | 2.49 | 2.04 |
| 51 | 3.94 | K 75% | 0.83 | 2.20 | 1.70 | 1.58 |
| 52 | 3.98 | Br 80% | 0.92 | 0.84 | 0.95 | 0.90 |
| 53 | 4.02 | K 52% | 1.11 | 1.77 | 1.84 | 1.57 |
| 54 | 4.02 | Br 91% | 1.06 | 0.64 | 0.81 | 0.84 |
| 55 | 4.04 | Br 95% | 1.10 | 0.45 | 0.73 | 0.76 |
| 56 | 4.19 | Br 61% | 1.02 | 1.14 | 0.96 | 1.04 |
| 57 | 4.54 | Br 91% | 0.55 | 0.31 | 0.59 | 0.48 |
| 58 | 4.63 | Br 83% | 0.84 | 0.69 | 1.04 | 0.86 |
| 59 | 4.73 | Br 70% | 0.89 | 0.30 | 0.48 | 0.56 |
| 60 | 4.76 | Br 68% | 0.81 | 0.18 | 0.23 | 0.41 |
| 61 | 5.06 | Br 75% | 1.08 | 0.30 | 0.19 | 0.52 |
| 62 | 5.08 | Br 87% | 0.84 | 0.20 | 0.32 | 0.45 |
| 63 | 5.13 | Br 73% | 1.19 | 0.25 | 0.21 | 0.55 |
| 64 | 5.18 | Br 70% | 1.11 | 0.23 | 0.19 | 0.51 |
| 65 | 5.48 | Br 70% | 0.36 | 0.21 | 0.36 | 0.31 |
| 66 | 5.50 | Br 64% | 0.23 | 0.18 | 0.44 | 0.28 |
| 67 | 5.68 | Br 65% | 0.44 | 0.16 | 0.51 | 0.37 |
| 68 | 5.72 | Br 60% | 0.61 | 0.20 | 0.48 | 0.43 |
| 69 | 5.86 | Br 60% | 0.53 | 0.03 | 0.52 | 0.36 |
| 70 | 5.94 | Br 69% | 0.46 | 0.36 | 0.47 | 0.43 |
| 71 | 6.00 | Br 68% | 0.40 | 0.34 | 0.49 | 0.41 |
| 72 | 6.01 | Br 60% | 0.48 | 0.27 | 0.26 | 0.33 |

Over the whole mesh, with the branches numbered by frequency at each wave vector:

| Branch | Range (THz) | Mean γ | Its standard deviation | Heat capacity at 300 K (k) | Mostly |
| --- | --- | --- | --- | --- | --- |
| 1 | 0.29i to 0.60 | 1.17 | 2.04 | 0.889 | Br 64% |
| 2 | 0.15i to 0.65 | 1.35 | 1.30 | 0.983 | Br 63% |
| 3 | 0.20 to 0.76 | 1.55 | 0.78 | 0.999 | Br 63% |
| 4 | 0.39 to 0.81 | 1.93 | 0.57 | 0.999 | Br 64% |
| 5 | 0.56 to 0.88 | 2.13 | 0.56 | 0.999 | Br 65% |
| 6 | 0.68 to 0.95 | 2.08 | 0.71 | 0.998 | Br 67% |
| 7 | 0.80 to 1.08 | 1.84 | 0.40 | 0.998 | Br 66% |
| 8 | 0.87 to 1.14 | 1.74 | 0.32 | 0.998 | Br 70% |
| 9 | 1.00 to 1.21 | 1.51 | 0.33 | 0.997 | Br 75% |
| 10 | 1.03 to 1.30 | 1.69 | 0.46 | 0.997 | Br 77% |
| 11 | 1.20 to 1.43 | 1.03 | 0.24 | 0.996 | Br 74% |
| 12 | 1.24 to 1.45 | 1.12 | 0.28 | 0.996 | Br 74% |
| 13 | 1.31 to 1.53 | 0.86 | 0.24 | 0.996 | Br 70% |
| 14 | 1.33 to 1.56 | 0.94 | 0.25 | 0.995 | Br 72% |
| 15 | 1.41 to 1.64 | 1.01 | 0.20 | 0.995 | Br 74% |
| 16 | 1.44 to 1.66 | 0.97 | 0.19 | 0.995 | Br 73% |
| 17 | 1.58 to 1.70 | 0.97 | 0.18 | 0.994 | Br 74% |
| 18 | 1.60 to 1.72 | 0.97 | 0.19 | 0.994 | Br 76% |
| 19 | 1.66 to 1.80 | 0.93 | 0.15 | 0.994 | Br 75% |
| 20 | 1.70 to 1.81 | 0.90 | 0.12 | 0.993 | Br 75% |
| 21 | 1.77 to 1.93 | 0.99 | 0.16 | 0.993 | Br 76% |
| 22 | 1.79 to 1.97 | 1.03 | 0.16 | 0.992 | Br 75% |
| 23 | 1.88 to 2.07 | 0.98 | 0.18 | 0.992 | Br 73% |
| 24 | 1.91 to 2.10 | 1.01 | 0.13 | 0.991 | Br 71% |
| 25 | 2.06 to 2.24 | 0.90 | 0.19 | 0.991 | Br 72% |
| 26 | 2.08 to 2.25 | 0.75 | 0.14 | 0.990 | Br 75% |
| 27 | 2.15 to 2.36 | 0.71 | 0.22 | 0.989 | Br 68% |
| 28 | 2.17 to 2.37 | 0.65 | 0.17 | 0.989 | Br 70% |
| 29 | 2.28 to 2.40 | 0.57 | 0.15 | 0.988 | Br 74% |
| 30 | 2.31 to 2.42 | 0.65 | 0.14 | 0.988 | Br 75% |
| 31 | 2.34 to 2.46 | 0.61 | 0.16 | 0.988 | Br 75% |
| 32 | 2.36 to 2.53 | 0.65 | 0.18 | 0.987 | Br 74% |
| 33 | 2.43 to 2.61 | 0.44 | 0.18 | 0.986 | Br 65% |
| 34 | 2.47 to 2.65 | 0.56 | 0.22 | 0.986 | Br 67% |
| 35 | 2.58 to 2.74 | 0.75 | 0.16 | 0.985 | Br 74% |
| 36 | 2.64 to 2.80 | 0.83 | 0.11 | 0.984 | Br 79% |
| 37 | 2.89 to 3.05 | 2.10 | 0.10 | 0.981 | K 63% |
| 38 | 2.92 to 3.07 | 2.05 | 0.08 | 0.981 | K 61% |
| 39 | 2.97 to 3.14 | 2.03 | 0.16 | 0.980 | K 62% |
| 40 | 3.03 to 3.25 | 1.93 | 0.13 | 0.979 | K 61% |
| 41 | 3.21 to 3.34 | 1.93 | 0.12 | 0.978 | K 64% |
| 42 | 3.24 to 3.40 | 1.90 | 0.16 | 0.977 | K 61% |
| 43 | 3.30 to 3.52 | 2.07 | 0.07 | 0.976 | K 57% |
| 44 | 3.32 to 3.55 | 1.97 | 0.14 | 0.975 | K 57% |
| 45 | 3.65 to 3.76 | 0.66 | 0.11 | 0.971 | Br 75% |
| 46 | 3.67 to 3.80 | 0.59 | 0.14 | 0.971 | Br 77% |
| 47 | 3.73 to 3.83 | 0.52 | 0.24 | 0.970 | Br 81% |
| 48 | 3.74 to 3.87 | 0.54 | 0.20 | 0.970 | Br 81% |
| 49 | 3.81 to 3.94 | 0.85 | 0.14 | 0.969 | Br 63% |
| 50 | 3.85 to 3.96 | 1.04 | 0.29 | 0.968 | Br 58% |
| 51 | 3.94 to 4.03 | 1.36 | 0.31 | 0.967 | K 50% |
| 52 | 3.97 to 4.04 | 1.21 | 0.27 | 0.966 | Br 54% |
| 53 | 4.00 to 4.12 | 0.94 | 0.23 | 0.965 | Br 79% |
| 54 | 4.04 to 4.13 | 0.98 | 0.28 | 0.965 | Br 77% |
| 55 | 4.04 to 4.20 | 1.06 | 0.25 | 0.964 | Br 68% |
| 56 | 4.12 to 4.25 | 1.21 | 0.09 | 0.963 | Br 62% |
| 57 | 4.53 to 4.70 | 0.55 | 0.05 | 0.956 | Br 83% |
| 58 | 4.57 to 4.71 | 0.64 | 0.08 | 0.955 | Br 82% |
| 59 | 4.69 to 4.83 | 0.47 | 0.05 | 0.953 | Br 74% |
| 60 | 4.73 to 4.87 | 0.51 | 0.06 | 0.952 | Br 74% |
| 61 | 5.03 to 5.10 | 0.47 | 0.03 | 0.947 | Br 79% |
| 62 | 5.05 to 5.13 | 0.48 | 0.02 | 0.947 | Br 80% |
| 63 | 5.13 to 5.21 | 0.54 | 0.02 | 0.945 | Br 67% |
| 64 | 5.15 to 5.32 | 0.51 | 0.02 | 0.944 | Br 67% |
| 65 | 5.42 to 5.55 | 0.33 | 0.03 | 0.938 | Br 63% |
| 66 | 5.45 to 5.62 | 0.33 | 0.03 | 0.937 | Br 63% |
| 67 | 5.55 to 5.80 | 0.33 | 0.03 | 0.935 | Br 63% |
| 68 | 5.59 to 5.84 | 0.35 | 0.03 | 0.934 | Br 63% |
| 69 | 5.82 to 6.09 | 0.40 | 0.02 | 0.928 | Br 66% |
| 70 | 5.84 to 6.09 | 0.39 | 0.03 | 0.927 | Br 65% |
| 71 | 5.93 to 6.27 | 0.42 | 0.02 | 0.925 | Br 63% |
| 72 | 6.00 to 6.27 | 0.40 | 0.02 | 0.923 | Br 62% |

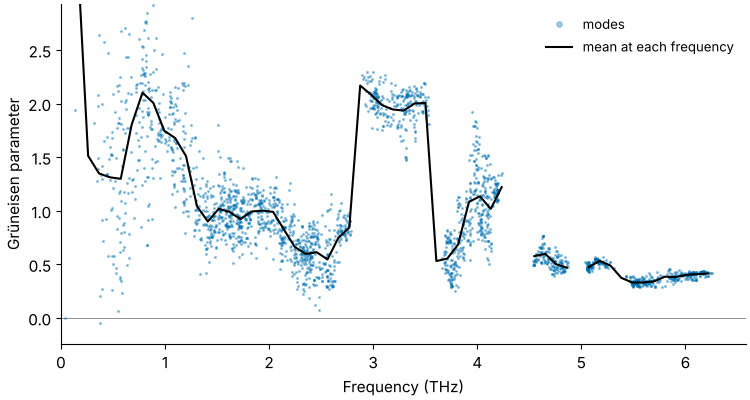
The volume Grüneisen parameters of 2,500 modes of S7 picked at random from the mesh, of which 20 lie outside the plot. A positive one softens as the crystal swells. Modes with a negative one hold 0.3% of the heat capacity at 300 K.

#### Expansion to first order

Warming at a fixed cell builds up a thermal pressure, positive in compression, whose slope with temperature is Σ c·γᵢ/V over the modes, where c is a mode's heat capacity. Letting the cell yield turns that into α = S·Σ c·γ/V. At 300 K, Cv = 2.9213 k per atom and V = 34.435 Å³ per atom, so Cv/V = 1.1713 MPa/K.

| Direction | γ, weighted by heat capacity | Thermal pressure's slope (MPa/K) | α (10⁻⁶/K) |
| --- | --- | --- | --- |
| xx | 1.144 | 1.340 | 29.91 |
| yy | 0.881 | 1.032 | 50.20 |
| zz | 1.036 | 1.213 | 25.29 |
| yz | 0.000 | 0.000 | 0.00 |
| xz | 0.199 | 0.233 | 44.39 |
| xy | 0.000 | 0.000 | 0.00 |

The first three add up to a volume coefficient of 105.4×10⁻⁶/K, and the shears are engineering strains. The tensor's principal values are 5.3, 49.9, 50.2×10⁻⁶/K. Zero-point motion alone swells the static cell by 0.67% in volume. The heat capacity at constant pressure adds T·V·α·C·α, which is 0.0995 k per atom at 300 K.

| T (K) | γ = αBV/Cv | α along a (10⁻⁶/K) | along b | along c | α volume | Volume over the static one (%) | Cp (J/(K mol of atoms)) |
| --- | --- | --- | --- | --- | --- | --- | --- |
| 30 | 1.170 | 16.45 | 14.76 | 7.67 | 41.34 | 0.722 | 7.983 |
| 40 | 1.129 | 19.70 | 23.23 | 9.55 | 55.09 | 0.771 | 11.031 |
| 50 | 1.100 | 21.94 | 29.81 | 11.69 | 66.09 | 0.831 | 13.605 |
| 75 | 1.049 | 25.34 | 39.51 | 16.00 | 83.46 | 1.021 | 18.070 |
| 100 | 1.021 | 27.11 | 44.04 | 18.58 | 92.30 | 1.242 | 20.593 |
| 125 | 1.005 | 28.11 | 46.39 | 20.10 | 97.15 | 1.479 | 22.079 |
| 150 | 0.996 | 28.71 | 47.75 | 21.03 | 100.03 | 1.726 | 23.016 |
| 200 | 0.985 | 29.36 | 49.16 | 22.05 | 103.09 | 2.235 | 24.100 |
| 250 | 0.981 | 29.68 | 49.83 | 22.56 | 104.58 | 2.754 | 24.710 |
| 300 | 0.978 | 29.86 | 50.20 | 22.84 | 105.41 | 3.279 | 25.116 |
| 350 | 0.976 | 29.97 | 50.43 | 23.02 | 105.91 | 3.808 | 25.421 |
| 400 | 0.975 | 30.04 | 50.57 | 23.13 | 106.24 | 4.338 | 25.670 |
| 450 | 0.974 | 30.09 | 50.67 | 23.21 | 106.47 | 4.870 | 25.887 |
| 500 | 0.974 | 30.12 | 50.75 | 23.27 | 106.64 | 5.403 | 26.083 |

Under 30 K the mesh is too coarse for the few modes that count. By 600 K the strain from warming has passed 1.7% in the mean or 3% in one direction, and a theory of first order gives no value.

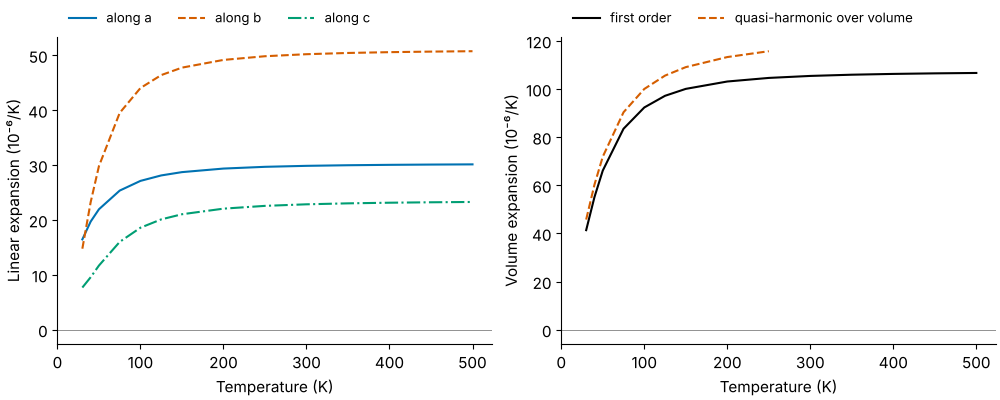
The coefficients of thermal expansion of S7, along the conventional cell's axes to first order (left) and of its volume (right). The first-order curves end before the strain from warming passes 1.7% in the mean or 3% in one direction. The quasi-harmonic curve ends where its least free energy leaves the volumes in the fit, or at 1,000 K.

#### The quasi-harmonic approximation over volume

At each of these volumes the cell's shape and the atoms were relaxed in the static potential, and the phonons were calculated again. Energies are in meV per atom, the static one being measured from the static minimum.

| Change (%) | Volume (Å³/atom) | Static energy | Static pressure (GPa) | Lowest mode (THz) | Mean (THz) | Phonons' free energy at 0 K | 300 K | 600 K | 900 K | In the fit |
| --- | --- | --- | --- | --- | --- | --- | --- | --- | --- | --- |
| −3.5 | 33.230 | 1.59 | 0.445 | 0.27i | 3.138 | 19.47 | −65.53 | −239.95 | −454.55 | yes |
| −2.0 | 33.746 | 0.49 | 0.237 | 0.26i | 3.095 | 19.20 | −66.83 | −242.53 | −458.42 | yes |
| −1.0 | 34.091 | 0.12 | 0.113 | 0.28i | 3.066 | 19.02 | −67.62 | −244.04 | −460.64 | yes |
| 0.0 | 34.435 | 0.00 | 0.000 | 0.28i | 3.038 | 18.85 | −68.50 | −245.78 | −463.24 | yes |
| 1.0 | 34.779 | 0.11 | −0.105 | 0.28i | 3.015 | 18.70 | −69.21 | −247.18 | −465.35 | yes |
| 2.0 | 35.124 | 0.44 | −0.200 | 0.29i | 2.989 | 18.55 | −70.00 | −248.74 | −467.67 | yes |
| 3.5 | 35.640 | 1.30 | −0.326 | 0.30i | 2.954 | 18.33 | −71.12 | −250.91 | −470.89 | yes |
| 5.0 | 36.157 | 2.52 | −0.433 | 0.30i | 2.922 | 18.13 | −72.07 | −252.74 | −473.58 | no |
| 7.0 | 36.845 | 4.64 | −0.544 | 0.32i | 2.884 | 17.89 | −73.38 | −255.27 | −477.31 | no |
| 9.5 | 37.706 | 7.83 | −0.631 | 0.33i | 2.851 | 17.69 | −74.68 | −257.77 | −480.99 | no |

Modes that are imaginary or under 0.1 THz are left out of the sums, and take their entropy with them. So the fit uses the longest run of volumes round the static one in which a real lowest mode keeps a third of its frequency, the share that is left out changes by under 0.05%, the cell relaxed, and the results lie on smooth curves.

The static energy is fitted by a third-order Birch–Murnaghan curve, which gives the calculated pressures within 0.01 GPa, and the phonons' free energy by a parabola, which misses it at 300 K by at most 0.048 meV per atom. Their sum F is least at the equilibrium volume. There B = V·∂²F/∂V², α = (∂s/∂V)/B with s the entropy, and Cp = Cv + T·V·B·α².

| T (K) | Volume (Å³/atom) | B (GPa) | α volume (10⁻⁶/K) | The same to first order | Cp (J/(K mol of atoms)) |
| --- | --- | --- | --- | --- | --- |
| 0 | 34.6737 | 10.6 | 0.0 | 0.0 | 0.000 |
| 50 | 34.7363 | 10.5 | 71.9 | 66.1 | 13.690 |
| 75 | 34.8075 | 10.3 | 90.3 | 83.5 | 18.149 |
| 100 | 34.8912 | 10.2 | 100.0 | 92.3 | 20.662 |
| 125 | 34.9810 | 10.0 | 105.5 | 97.1 | 22.136 |
| 150 | 35.0750 | 9.9 | 109.1 | 100.0 | 23.064 |
| 200 | 35.2709 | 9.6 | 113.2 | 103.1 | 24.132 |
| 250 | 35.4733 | 9.3 | 115.7 | 104.6 | 24.726 |

By 300 K the least free energy has left the volumes in the fit, and no value is given.

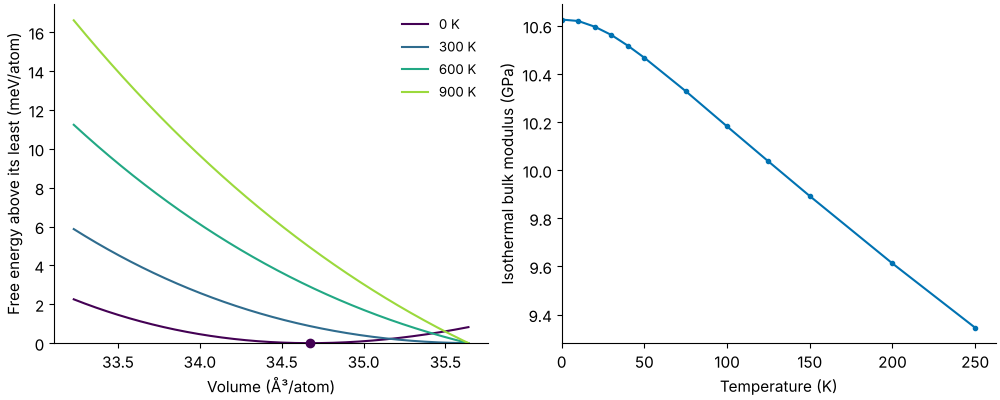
The fitted quasi-harmonic free energy of S7 against volume, each curve measured from its own lowest value, with a dot on each minimum that lies inside the range (left). The bulk modulus is the curvature at the minimum (right).

#### Error bars

The first-order calculation was repeated with a supercell of 96 atoms, a mesh of 8×8×4 and strains of ±1.0%. Its lowest mode is 0.43i THz. At 300 K the two runs give the following.

| Run | α along a (10⁻⁶/K) | along b | along c | α volume | γ = αBV/Cv | Static B (GPa) | Cp (J/(K mol of atoms)) | Entropy (J/(K mol of atoms)) |
| --- | --- | --- | --- | --- | --- | --- | --- | --- |
| Main | 29.86 | 50.20 | 22.84 | 105.41 | 0.98 | 10.86 | 25.12 | 47.55 |
| Repeated | 26.27 | 40.37 | 42.28 | 110.50 | 1.03 | 10.87 | 25.06 | 47.18 |

The route over volume ends at 250 K, so the two theories' difference there is carried to 300 K in proportion to the temperature.

| Value | Source | Arithmetic | Change |
| --- | --- | --- | --- |
| Volume expansion, first order (10⁻⁶/K) | supercell, mesh and strain | 110.50 − 105.41 | 5.09 |
| Volume expansion, first order (10⁻⁶/K) | the two theories | (115.67 − 104.58) × 300/250 | 13.31 |
| Grüneisen parameter, αBV/Cv | supercell, mesh and strain | 1.03 − 0.98 | 0.05 |
| Grüneisen parameter, αBV/Cv | the two theories | 13.31 × 0.0093, which is BV/Cv in 10⁶ K | 0.12 |
| Cp (J/(K mol of atoms)) | supercell, mesh and strain | 25.06 − 25.12 | −0.06 |
| Cp (J/(K mol of atoms)) | the expansion's bar | 2 × 14.25/105.41 × 0.83, which is Cp − Cv | 0.22 |
| Vibrational entropy (J/(K mol of atoms)) | supercell, mesh and strain | 47.18 − 47.55 | −0.37 |
| Static bulk modulus (GPa) | supercell, mesh and strain | 10.87 − 10.86 | 0.01 |

A value's bar is the root of the sum of the squares of its changes, and at least one in the last place that is printed.

### The polymorph's values

| At 300 K | Value | Error bar | The bar covers |
| --- | --- | --- | --- |
| Volume expansion, first order (10⁻⁶/K) | 105.4 | ±14.3 | supercell, mesh and strain; the two theories |
| Grüneisen parameter, αBV/Cv | 0.98 | ±0.13 | supercell, mesh and strain; the two theories |
| Cp (J/(K mol of atoms)) | 25.12 | ±0.23 | supercell, mesh and strain; the expansion's bar |
| Vibrational entropy (J/(K mol of atoms)) | 47.55 | ±0.37 | supercell, mesh and strain |
| Static bulk modulus (GPa) | 10.9 | ±0.1 | supercell, mesh and strain |
| Cp (J/(g K)) | 0.282 | ±0.003 | supercell, mesh and strain; the expansion's bar |
| Debye temperature of the hot limit, from the mean square frequency (K) | 213 | not calculated | nothing |

The linear expansion of S7 at 300 K, to first order and in 10⁻⁶/K, is:

| Run | Along a | Along b | Along c | Least principal value | Middle | Greatest |
| --- | --- | --- | --- | --- | --- | --- |
| Main | 29.9 | 50.2 | 22.8 | 5.3 | 49.9 | 50.2 |
| Repeated with other settings | 26.3 | 40.4 | 42.3 | 19.0 | 40.4 | 51.1 |

As a test, six supercells were drawn from the harmonic phonons' own distribution of displacements, with zero-point motion. This is the rms force that the harmonic constants miss in them, as a share of the whole, at the first of 100, 300 and 600 K where it passes 40%. A large share need not shift an element's mean frequency much.

| T (K) | All atoms of S7 | K | Br | Lu |
| --- | --- | --- | --- | --- |
| 300 | 32% | 50% | 31% | 27% |
| 600 | 43% | 58% | 42% | 39% |

No bar covers anharmonicity beyond the quasi-harmonic level or the functional's error. With the force constants interpolated between the supercell's own wave vectors, S7 has imaginary modes down to 0.29i THz, which are left out of any sum that meets them. At q = (−1/24, 1/24, −5/12) in the conventional cell's reciprocal axes, interpolation gives 0.29i THz, and a supercell that holds that wave vector gives 0.29 THz. So that mode is an artefact of the interpolation. In S7 43% of the rms force at 600 K isn't harmonic, so its values at that temperature and above are rough. For K in S7 50% of the rms force isn't harmonic at 300 K, so that element's motion is rough from there. No separate long-range electric term is added to the phonons, so the splitting of longitudinal from transverse optical modes is missing at Γ and rough near it. Values above room temperature assume that the phase survives.

## Thermal conductivity of the lattice of polymorph S7

The phonons here are calculated in the learned interatomic potential that was used for the structure search.

Phonons carry heat in two ways. Each mode travels as a particle until it is scattered, which gives κ = Σ c·v·v·τ/V from its heat capacity c, group velocity v and lifetime τ. Where branches lie closer together than their widths, heat also passes between them like a wave. That second part, the coherence, comes from the terms of the Green–Kubo formula that join two different branches at one wave vector, each weighted by a Lorentzian of their difference in frequency with the sum of their widths. It is negligible in simple crystals, but its share grows with temperature, and it can dominate in large or soft cells. Both need the modes' widths, and so the cubic part of the energy.

### Polymorph S7

The structure (24 atoms in the primitive cell) is at rest in the potential, and its harmonic constants come from a supercell of 192 atoms.

#### How anharmonic it is

Six supercells were drawn at each temperature from the harmonic phonons' own distribution of displacements, with zero-point motion and without modes under 0.3 THz. The measure is the rms of the force that the harmonic constants miss, over the rms of the whole force. Perturbation theory is taken here to be rough where that passes 0.4.

| T (K) | All atoms | K | Br | Lu |
| --- | --- | --- | --- | --- |
| 100 | 0.184 | 0.278 | 0.182 | 0.169 |
| 300 | 0.322 | 0.496 | 0.312 | 0.271 |
| 600 | 0.430 | 0.580 | 0.424 | 0.391 |

#### Third-order force constants

Each atom of the primitive cell was moved by ±0.03 Å along each axis, together with each atom within 6.70 Å of it, in a supercell of 96 atoms. That took 29,808 supercells. From the force F on a third atom, Φ = −[F(+,+) − F(+,−) − F(−,+) + F(−,−)]/(4h²), where h is the step. The constants were kept for the 14,196 ordered sets of three atoms, the first in the primitive cell, that all lie within that range of one another. They should not depend on the order of the three, and averaging over the orders changed them by 1.01%. They should also sum to zero over any one atom, since moving the whole crystal costs nothing. The cut-off breaks that rule slightly, and restoring it changed them by 0.81%.

#### Widths

A mode decays into two others, or merges with one, at a rate given by the golden rule, and its width is that rate over 2π. The sum runs over a mesh of 252 wave vectors, of which 76 are distinct, with tetrahedra for the conservation of energy. Natural isotopes add a width that doesn't depend on temperature. Widths here are full widths in THz, and a lifetime is τ = 1/(2π × width). These are the optical modes at Γ. The rule fails for a mode that is wider than its frequency, and overstates the isotopes' width in a flat branch. No separate long-range electric term is added to the phonons, so the splitting of longitudinal from transverse optical modes is missing at Γ and rough near it.

| Mode | THz | Width at 100 K | 300 K | 600 K | From isotopes | Lifetime at 300 K (ps) |
| --- | --- | --- | --- | --- | --- | --- |
| 4 | 0.58 | 0.0094 | 0.0309 | 0.0625 | 0.0000 | 5.14 |
| 5 | 0.72 | 0.0132 | 0.0431 | 0.0869 | 0.0000 | 3.69 |
| 6 | 0.82 | 0.0149 | 0.0491 | 0.0992 | 0.0001 | 3.23 |
| 7 | 0.88 | 0.0218 | 0.0674 | 0.1353 | 0.0000 | 2.36 |
| 8 | 1.11 | 0.0316 | 0.1012 | 0.2037 | 0.0000 | 1.57 |
| 9 | 1.22 | 0.0216 | 0.0681 | 0.1368 | 0.0001 | 2.33 |
| 10 | 1.27 | 0.0286 | 0.0905 | 0.1820 | 0.0001 | 1.76 |
| 11 | 1.29 | 0.0103 | 0.0324 | 0.0652 | 0.0001 | 4.89 |
| 12 | 1.37 | 0.0283 | 0.0887 | 0.1782 | 0.0003 | 1.79 |
| 13 | 1.51 | 0.0238 | 0.0754 | 0.1516 | 0.0002 | 2.11 |
| 14 | 1.55 | 0.0242 | 0.0760 | 0.1526 | 0.0005 | 2.08 |
| 15 | 1.56 | 0.0226 | 0.0724 | 0.1458 | 0.0004 | 2.18 |
| 16 | 1.60 | 0.0241 | 0.0777 | 0.1565 | 0.0003 | 2.04 |
| 17 | 1.70 | 0.0246 | 0.0775 | 0.1557 | 0.0004 | 2.04 |
| 18 | 1.77 | 0.0221 | 0.0702 | 0.1411 | 0.0002 | 2.26 |
| 19 | 1.79 | 0.0485 | 0.1530 | 0.3076 | 0.0003 | 1.04 |
| 20 | 1.79 | 0.0364 | 0.1158 | 0.2330 | 0.0005 | 1.37 |
| 21 | 1.86 | 0.0439 | 0.1391 | 0.2798 | 0.0004 | 1.14 |
| 22 | 1.89 | 0.0352 | 0.1119 | 0.2252 | 0.0002 | 1.42 |
| 23 | 2.03 | 0.0314 | 0.0998 | 0.2006 | 0.0003 | 1.59 |
| 24 | 2.05 | 0.0232 | 0.0739 | 0.1488 | 0.0003 | 2.14 |
| 25 | 2.06 | 0.0310 | 0.0990 | 0.1992 | 0.0005 | 1.60 |
| 26 | 2.14 | 0.0568 | 0.1791 | 0.3601 | 0.0007 | 0.885 |
| 27 | 2.20 | 0.0588 | 0.1847 | 0.3712 | 0.0003 | 0.860 |
| 28 | 2.27 | 0.0240 | 0.0757 | 0.1522 | 0.0006 | 2.09 |
| 29 | 2.32 | 0.0256 | 0.0802 | 0.1612 | 0.0008 | 1.96 |
| 30 | 2.35 | 0.0265 | 0.0839 | 0.1687 | 0.0009 | 1.88 |
| 31 | 2.35 | 0.0212 | 0.0662 | 0.1330 | 0.0007 | 2.38 |
| 32 | 2.50 | 0.0543 | 0.1702 | 0.3420 | 0.0003 | 0.933 |
| 33 | 2.58 | 0.0332 | 0.1027 | 0.2060 | 0.0003 | 1.55 |
| 34 | 2.59 | 0.0488 | 0.1508 | 0.3025 | 0.0008 | 1.05 |
| 35 | 2.63 | 0.0228 | 0.0701 | 0.1405 | 0.0002 | 2.27 |
| 36 | 2.80 | 0.0418 | 0.1275 | 0.2554 | 0.0000 | 1.25 |
| 37 | 2.88 | 0.1543 | 0.4682 | 0.9376 | 0.0000 | 0.340 |
| 38 | 2.91 | 0.1675 | 0.5074 | 1.0160 | 0.0009 | 0.313 |
| 39 | 3.00 | 0.1519 | 0.4567 | 0.9138 | 0.0044 | 0.345 |
| 40 | 3.23 | 0.1358 | 0.4127 | 0.8266 | 0.0039 | 0.382 |
| 41 | 3.23 | 0.1551 | 0.4637 | 0.9273 | 0.0015 | 0.342 |
| 42 | 3.26 | 0.1377 | 0.4150 | 0.8306 | 0.0026 | 0.381 |
| 43 | 3.37 | 0.1147 | 0.3459 | 0.6923 | 0.0037 | 0.455 |
| 44 | 3.42 | 0.1140 | 0.3425 | 0.6853 | 0.0018 | 0.462 |
| 45 | 3.67 | 0.0421 | 0.1290 | 0.2587 | 0.0018 | 1.22 |
| 46 | 3.70 | 0.0475 | 0.1425 | 0.2852 | 0.0041 | 1.09 |
| 47 | 3.72 | 0.0468 | 0.1420 | 0.2844 | 0.0083 | 1.06 |
| 48 | 3.76 | 0.0356 | 0.1096 | 0.2198 | 0.0175 | 1.25 |
| 49 | 3.80 | 0.1639 | 0.4818 | 0.9618 | 0.0031 | 0.328 |
| 50 | 3.94 | 0.1917 | 0.5593 | 1.1156 | 0.0083 | 0.280 |
| 51 | 3.94 | 0.1654 | 0.4796 | 0.9561 | 0.0065 | 0.327 |
| 52 | 3.98 | 0.0770 | 0.2273 | 0.4540 | 0.0028 | 0.692 |
| 53 | 4.02 | 0.2064 | 0.5984 | 1.1930 | 0.0056 | 0.264 |
| 54 | 4.02 | 0.0409 | 0.1229 | 0.2458 | 0.0036 | 1.26 |
| 55 | 4.04 | 0.0502 | 0.1495 | 0.2990 | 0.0022 | 1.05 |
| 56 | 4.19 | 0.0989 | 0.2872 | 0.5726 | 0.0103 | 0.535 |
| 57 | 4.54 | 0.0402 | 0.1157 | 0.2305 | 0.0053 | 1.32 |
| 58 | 4.63 | 0.0875 | 0.2499 | 0.4975 | 0.0117 | 0.608 |
| 59 | 4.73 | 0.0699 | 0.1996 | 0.3972 | 0.0028 | 0.787 |
| 60 | 4.76 | 0.0391 | 0.1124 | 0.2240 | 0.0035 | 1.37 |
| 61 | 5.06 | 0.0257 | 0.0735 | 0.1464 | 0.0272 | 1.58 |
| 62 | 5.08 | 0.0310 | 0.0876 | 0.1741 | 0.0117 | 1.60 |
| 63 | 5.13 | 0.0364 | 0.1019 | 0.2024 | 0.0106 | 1.41 |
| 64 | 5.18 | 0.0418 | 0.1169 | 0.2322 | 0.0112 | 1.24 |
| 65 | 5.48 | 0.0311 | 0.0857 | 0.1699 | 0.0020 | 1.82 |
| 66 | 5.50 | 0.0360 | 0.0991 | 0.1964 | 0.0154 | 1.39 |
| 67 | 5.68 | 0.0316 | 0.0868 | 0.1719 | 0.0034 | 1.77 |
| 68 | 5.72 | 0.0480 | 0.1317 | 0.2610 | 0.0016 | 1.19 |
| 69 | 5.86 | 0.0310 | 0.0848 | 0.1680 | 0.0068 | 1.74 |
| 70 | 5.94 | 0.0350 | 0.0941 | 0.1861 | 0.0058 | 1.59 |
| 71 | 6.00 | 0.0334 | 0.0899 | 0.1777 | 0.0070 | 1.64 |
| 72 | 6.01 | 0.0475 | 0.1272 | 0.2515 | 0.0031 | 1.22 |

Over the whole mesh at 300 K, with the branches numbered by frequency and the means weighted by heat capacity:

| Branch | Mean THz | Heat capacity (kJ/(m³ K)) | Mean speed (km/s) | Mean width (THz) | Particle conductivity (mW/(m K)) |
| --- | --- | --- | --- | --- | --- |
| 1 | 0.40 | 15.1 | 1.195 | 0.0283 | 83.3 |
| 2 | 0.49 | 16.0 | 0.916 | 0.0277 | 64.4 |
| 3 | 0.59 | 16.6 | 0.827 | 0.0335 | 37.5 |
| 4 | 0.68 | 16.7 | 0.738 | 0.0393 | 24.8 |
| 5 | 0.78 | 16.7 | 0.493 | 0.0491 | 7.5 |
| 6 | 0.85 | 16.7 | 0.502 | 0.0601 | 5.1 |
| 7 | 0.95 | 16.7 | 0.545 | 0.0711 | 4.2 |
| 8 | 1.03 | 16.7 | 0.483 | 0.0795 | 3.1 |
| 9 | 1.13 | 16.7 | 0.378 | 0.0722 | 2.3 |
| 10 | 1.18 | 16.7 | 0.401 | 0.0715 | 2.5 |
| 11 | 1.30 | 16.6 | 0.376 | 0.0742 | 2.2 |
| 12 | 1.36 | 16.6 | 0.430 | 0.0812 | 2.4 |
| 13 | 1.43 | 16.6 | 0.392 | 0.0764 | 2.1 |
| 14 | 1.47 | 16.6 | 0.442 | 0.0771 | 2.7 |
| 15 | 1.53 | 16.6 | 0.350 | 0.0775 | 1.8 |
| 16 | 1.57 | 16.6 | 0.356 | 0.0784 | 1.9 |
| 17 | 1.64 | 16.6 | 0.304 | 0.0814 | 1.4 |
| 18 | 1.67 | 16.6 | 0.276 | 0.0860 | 1.1 |
| 19 | 1.72 | 16.6 | 0.295 | 0.0891 | 1.1 |
| 20 | 1.76 | 16.6 | 0.233 | 0.0891 | 0.7 |
| 21 | 1.86 | 16.6 | 0.338 | 0.1268 | 1.1 |
| 22 | 1.90 | 16.6 | 0.317 | 0.1336 | 0.8 |
| 23 | 1.98 | 16.6 | 0.337 | 0.1230 | 1.1 |
| 24 | 2.03 | 16.6 | 0.378 | 0.1292 | 1.5 |
| 25 | 2.11 | 16.5 | 0.281 | 0.1325 | 0.8 |
| 26 | 2.15 | 16.5 | 0.280 | 0.1152 | 0.9 |
| 27 | 2.24 | 16.5 | 0.321 | 0.1205 | 1.1 |
| 28 | 2.28 | 16.5 | 0.325 | 0.1136 | 1.0 |
| 29 | 2.34 | 16.5 | 0.226 | 0.1097 | 0.5 |
| 30 | 2.37 | 16.5 | 0.220 | 0.1164 | 0.4 |
| 31 | 2.41 | 16.5 | 0.213 | 0.1190 | 0.4 |
| 32 | 2.44 | 16.5 | 0.299 | 0.1251 | 0.8 |
| 33 | 2.53 | 16.5 | 0.307 | 0.1211 | 0.9 |
| 34 | 2.58 | 16.5 | 0.333 | 0.1312 | 0.9 |
| 35 | 2.66 | 16.5 | 0.332 | 0.1530 | 0.7 |
| 36 | 2.73 | 16.4 | 0.280 | 0.1604 | 0.5 |
| 37 | 2.98 | 16.4 | 0.227 | 0.4591 | 0.1 |
| 38 | 3.01 | 16.4 | 0.213 | 0.4399 | 0.1 |
| 39 | 3.07 | 16.4 | 0.320 | 0.4414 | 0.3 |
| 40 | 3.16 | 16.4 | 0.330 | 0.4356 | 0.2 |
| 41 | 3.27 | 16.3 | 0.203 | 0.3659 | 0.1 |
| 42 | 3.31 | 16.3 | 0.275 | 0.3557 | 0.2 |
| 43 | 3.41 | 16.3 | 0.276 | 0.3690 | 0.2 |
| 44 | 3.44 | 16.3 | 0.299 | 0.3594 | 0.2 |
| 45 | 3.71 | 16.2 | 0.166 | 0.2149 | 0.2 |
| 46 | 3.74 | 16.2 | 0.206 | 0.2061 | 0.2 |
| 47 | 3.77 | 16.2 | 0.173 | 0.1947 | 0.2 |
| 48 | 3.80 | 16.2 | 0.186 | 0.2012 | 0.2 |
| 49 | 3.88 | 16.2 | 0.203 | 0.3029 | 0.1 |
| 50 | 3.92 | 16.2 | 0.209 | 0.3355 | 0.1 |
| 51 | 3.98 | 16.2 | 0.154 | 0.4034 | 0.1 |
| 52 | 4.01 | 16.1 | 0.146 | 0.3519 | 0.1 |
| 53 | 4.07 | 16.1 | 0.198 | 0.2387 | 0.2 |
| 54 | 4.09 | 16.1 | 0.145 | 0.2533 | 0.1 |
| 55 | 4.13 | 16.1 | 0.225 | 0.3072 | 0.2 |
| 56 | 4.19 | 16.1 | 0.207 | 0.3399 | 0.2 |
| 57 | 4.61 | 16.0 | 0.230 | 0.1715 | 0.3 |
| 58 | 4.64 | 16.0 | 0.186 | 0.2099 | 0.2 |
| 59 | 4.75 | 15.9 | 0.226 | 0.1588 | 0.3 |
| 60 | 4.81 | 15.9 | 0.255 | 0.1831 | 0.4 |
| 61 | 5.06 | 15.8 | 0.106 | 0.1092 | 0.1 |
| 62 | 5.08 | 15.8 | 0.133 | 0.1027 | 0.2 |
| 63 | 5.15 | 15.8 | 0.157 | 0.1049 | 0.3 |
| 64 | 5.20 | 15.8 | 0.274 | 0.0989 | 1.0 |
| 65 | 5.50 | 15.7 | 0.200 | 0.1092 | 0.4 |
| 66 | 5.54 | 15.7 | 0.285 | 0.1055 | 0.8 |
| 67 | 5.63 | 15.6 | 0.366 | 0.1054 | 1.3 |
| 68 | 5.70 | 15.6 | 0.391 | 0.1024 | 1.5 |
| 69 | 5.92 | 15.5 | 0.368 | 0.1039 | 1.4 |
| 70 | 5.97 | 15.5 | 0.399 | 0.1121 | 1.5 |
| 71 | 6.07 | 15.5 | 0.445 | 0.1158 | 1.6 |
| 72 | 6.14 | 15.4 | 0.423 | 0.1240 | 1.4 |

The heat capacity comes to 1.17 MJ/(m³ K), and the last column to 0.281 W/(m K). The mean mode moves at 0.33 km/s and has a width of 0.17 THz, against a mean spacing between branches of 6.27/72 = 0.087 THz. Weighted by the particle conductivity, the median speed is 1.38 km/s, the median lifetime 7.0 ps and the median mean free path 10 nm.

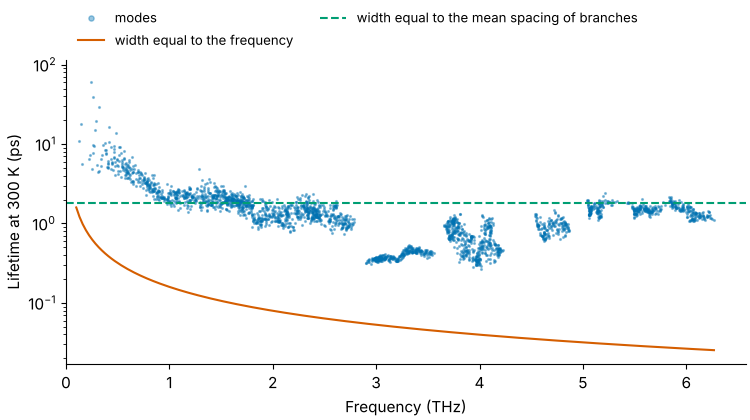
The lifetimes at 300 K of 2,500 modes of S7, picked at random from the mesh's distinct wave vectors. Modes below the dashed line overlap their neighbours, as do some above it where branches crowd. Below the solid line a mode would hardly oscillate, and none of those drawn lies there.

#### The conductivity

Conductivities are in W/(m K). x, y and z are the Cartesian axes in which the conventional cell's unit vectors are a = (1.000, 0.000, −0.001), b = (0.000, 1.000, 0.000), c = (−0.056, 0.000, 0.998).

| T (K) | xx | yy | zz | yz | xz | xy | Mean as particles | Mean between branches | Mean in total | Width ÷ frequency, capped at 100%, mean by heat capacity |
| --- | --- | --- | --- | --- | --- | --- | --- | --- | --- | --- |
| 50 | 2.442 | 1.437 | 2.072 | 0.000 | −0.182 | 0.000 | 1.925 | 0.059 | 1.984 | 1.0% |
| 100 | 1.170 | 0.723 | 0.963 | 0.000 | −0.075 | 0.000 | 0.865 | 0.087 | 0.952 | 2.0% |
| 150 | 0.817 | 0.526 | 0.667 | 0.000 | −0.049 | 0.000 | 0.567 | 0.103 | 0.670 | 3.0% |
| 200 | 0.652 | 0.432 | 0.529 | 0.000 | −0.037 | 0.000 | 0.423 | 0.114 | 0.538 | 4.0% |
| 300 | 0.493 | 0.343 | 0.399 | 0.000 | −0.027 | 0.000 | 0.281 | 0.130 | 0.412 | 6.0% |
| 400 | 0.418 | 0.300 | 0.338 | 0.000 | −0.021 | 0.000 | 0.211 | 0.141 | 0.352 | 7.9% |
| 500 | 0.374 | 0.277 | 0.304 | 0.000 | −0.019 | 0.000 | 0.169 | 0.149 | 0.318 | 9.9% |
| 600 | 0.346 | 0.262 | 0.282 | 0.000 | −0.017 | 0.000 | 0.141 | 0.156 | 0.297 | 11.9% |
| 750 | 0.319 | 0.248 | 0.262 | 0.000 | −0.015 | 0.000 | 0.113 | 0.164 | 0.277 | 14.9% |
| 900 | 0.302 | 0.240 | 0.250 | 0.000 | −0.014 | 0.000 | 0.094 | 0.170 | 0.264 | 17.8% |

At 300 K the principal values are 0.343, 0.392 and 0.500, and the terms between branches give 32% of the mean. From 300 to 600 K the mean goes as T to the power −0.47, where particles with a classical heat capacity would give −1. The value at 50 K hangs on few modes, and is the least sure.

With the heat capacity C, the mean conductivity gives the diffusivity κ/C, which sets how fast a change of temperature spreads, and the effusivity √(κC), which sets how much heat a surface takes up.

| T (K) | κ (W/(m K)) | C (MJ/(m³ K)) | Diffusivity (mm²/s) | Effusivity (W √s/(m² K)) |
| --- | --- | --- | --- | --- |
| 100 | 0.952 | 0.982 | 0.969 | 970 |
| 300 | 0.412 | 1.17 | 0.351 | 690 |
| 600 | 0.297 | 1.19 | 0.249 | 600 |

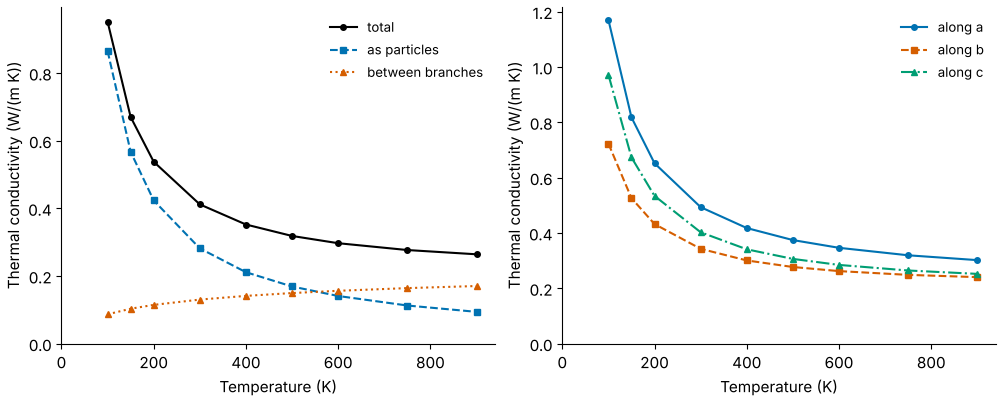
The lattice's thermal conductivity of S7, from the first run (on a mesh, with Lorentzian lines), as the mean over directions with its two parts (left), and in total along the conventional cell's axes (right).

#### Which phonons carry it

| Frequency (THz) | Particle conductivity at 300 K (mW/(m K)) |
| --- | --- |
| 0.00 to 0.31 | 94.1 |
| 0.31 to 0.63 | 104.3 |
| 0.63 to 0.94 | 26.3 |
| 0.94 to 1.25 | 10.1 |
| 1.25 to 1.57 | 11.8 |
| 1.57 to 1.88 | 6.6 |
| 1.88 to 2.19 | 4.9 |
| 2.19 to 2.51 | 4.7 |
| 2.51 to 2.82 | 2.7 |
| 2.82 to 3.13 | 0.6 |
| 3.13 to 3.45 | 0.8 |
| 3.45 to 3.76 | 0.5 |
| 3.76 to 4.07 | 0.9 |
| 4.07 to 4.39 | 0.4 |
| 4.39 to 4.70 | 0.5 |
| 4.70 to 5.01 | 0.7 |
| 5.01 to 5.33 | 1.6 |
| 5.33 to 5.64 | 2.1 |
| 5.64 to 5.95 | 3.6 |
| 5.95 to 6.27 | 4.2 |

| Mean free path up to (nm) | Share of the particle conductivity |
| --- | --- |
| 0.12 | 0.3% |
| 0.24 | 1.5% |
| 0.48 | 4.4% |
| 0.96 | 12.0% |
| 1.9 | 21.8% |
| 3.9 | 28.9% |
| 7.7 | 41.1% |
| 15 | 60.3% |
| 31 | 72.7% |
| 62 | 91.8% |

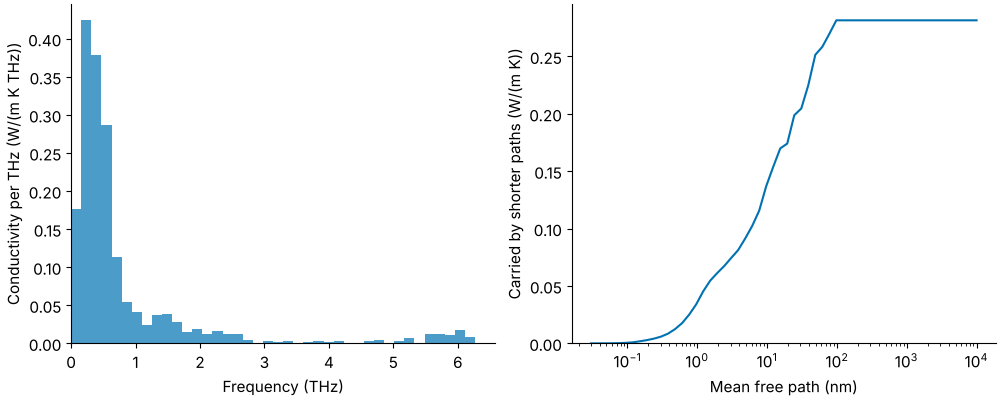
Which phonons of S7 carry the particle part of the conductivity at 300 K, by frequency (left) and accumulated over mean free path (right). Half of it comes from under 0.4 THz, and half from paths shorter than 10 nm.

Walls a distance L apart add a rate of about v/L to each mode. This is the mean conductivity with them, taking the terms between branches as unchanged, beside that of an isotopically pure crystal.

| T (K) | Large crystal | L = 10 nm | L = 30 nm | L = 100 nm | L = 1,000 nm | No isotopes |
| --- | --- | --- | --- | --- | --- | --- |
| 100 | 0.952 | 0.356 | 0.507 | 0.684 | 0.900 | 0.956 |
| 300 | 0.412 | 0.275 | 0.326 | 0.371 | 0.406 | 0.412 |
| 600 | 0.297 | 0.245 | 0.268 | 0.285 | 0.295 | 0.297 |

#### Convergence

At 300 K, as means over directions in W/(m K):

| Run | Wave vectors | Range of the constants (Å) | As particles | Between branches | Total |
| --- | --- | --- | --- | --- | --- |
| Main | 252 | 6.70 | 0.281 | 0.130 | 0.412 |
| Coarser mesh | 105 | 6.70 | 0.246 | 0.129 | 0.375 |
| Coarser mesh and shorter range | 105 | 5.53 | 0.248 | 0.129 | 0.377 |

The runs' differences give an error bar on the mean at 300 K. Where the finer mesh gives more, what a mesh misses is taken to go as its spacing.

| Source | Arithmetic | Change (W/(m K)) |
| --- | --- | --- |
| Mesh, carried on to an endless one | (0.412 − 0.375)/(∛(252/105) − 1) | 0.109 |
| Range of the constants | 0.377 − 0.375 | 0.002 |

The root of the sum of their squares is 0.109 W/(m K).

A finite mesh misses the longest sound waves, and relaxation times treat collisions that keep the crystal momentum as if they resisted the flow. Both tend to make the value too low, and leaving out four-phonon scattering and defects makes it too high.

### The polymorph's values

At 300 K the mean is 0.41 ± 0.11 W/(m K). That bar is the mean's alone, and covers the mesh and the range of the third-order constants, but those constants weren't tested against DFT for S7. It doesn't cover the harmonic supercell's size, four-phonon scattering, the shift of frequencies with temperature or defects, which may matter more.

At 300 K S7 conducts 0.493, 0.343 and 0.402 W/(m K) along its conventional axes a, b and c. Half of its particle part comes from mean free paths under 10 nm, and grains of 30 nm would bring the mean down to 0.326 W/(m K).

A screw axis or glide plane pairs bands on the zone's faces. Where the mesh has points there, their heat can be counted as coherence, so that share may be too high and the particle part too low. The total is hardly affected, but the figures for grains and free paths rest on the particle part. With the force constants interpolated between the supercell's own wave vectors, S7 has imaginary modes down to 0.29i THz, which are left out of any sum that meets them. At q = (−1/24, 1/24, −5/12) in the conventional cell's reciprocal axes, interpolation gives 0.29i THz, and a supercell that holds that wave vector gives 0.29 THz. So that mode is an artefact of the interpolation. In S7 43% of the rms force at 600 K isn't harmonic, so its values at that temperature and above are rough. For K in S7 50% of the rms force isn't harmonic at 300 K, so that element's motion is rough from there. No separate long-range electric term is added to the phonons, so the splitting of longitudinal from transverse optical modes is missing at Γ and rough near it. The values are for a perfect crystal, and assume that the phase survives at each temperature.



## Powder patterns and thermal motion of polymorph S7

DFT here is VASP in r²SCAN+rVV10.

The phonons here are calculated in the learned interatomic potential that was used for the structure search.

A powder pattern is how a laboratory would recognise the phase. The lines' places follow from the cell by Bragg's law, λ = 2d sin θ, and their strengths from the structure factor F = Σ f·exp(−2π² g·U·g)·exp(2πi g·r), summed over the atoms. Here g is the reciprocal vector of length 1/d, r an atom's place, U its tensor of mean square displacements, and f its scattering strength. For X-rays f starts at the atomic number and falls with sin θ/λ, and for neutrons it's a fixed length, which doesn't grow with the atomic number. Both come from standard tables for neutral, natural atoms. The wavelength is set to λ = 1.5406 Å (copper Kα₁) throughout.

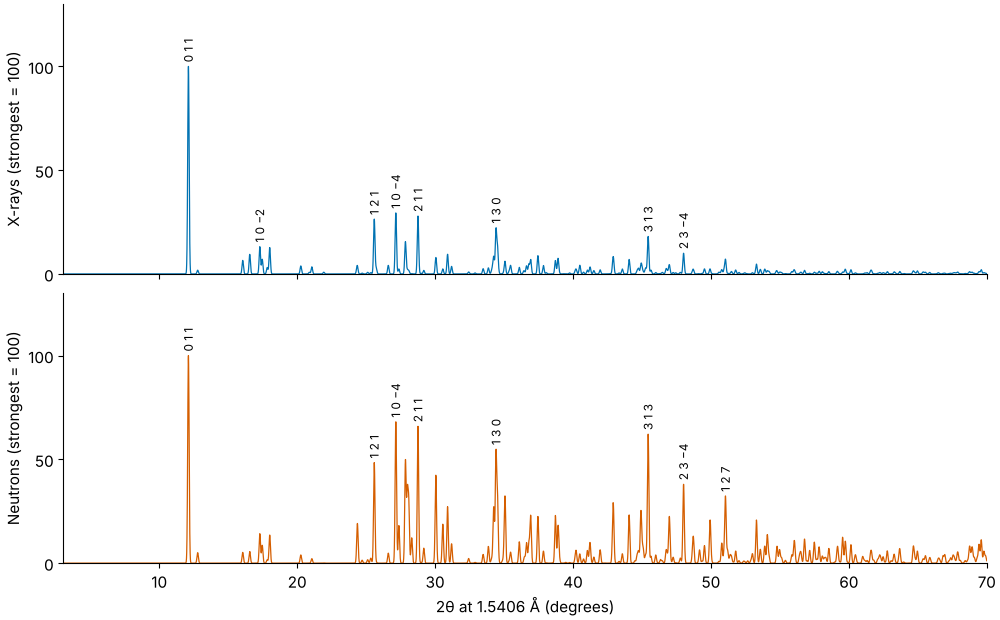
The calculated powder pattern of S7, for X-rays (top) and neutrons (bottom). Lines are given a full width of 0.12°, and some strong peaks are labelled, in the conventional cell of S7, by the reflection that adds the most at their top.

### Polymorph S7

DFT's static cell, in P2_1/c, has a = 6.860, b = 8.303 and c = 14.496 Å, with α = 90.0°, β = 93.1° and γ = 90.0°. The thermal strain comes from the learned potential's phonons in twelve strained cells. To first order it is the elastic compliance times Σ E·γ/V, where E is a mode's energy with its zero-point part, γ its Grüneisen tensor and V the volume. At 300 K that gives 0.92%, 1.56% and 0.73% along a, b and c. The cell then has a = 6.924, b = 8.432 and c = 14.601 Å, with α = 90.0°, β = 92.3° and γ = 90.0°, which is 3.3% larger in volume. The fractional coordinates are left as DFT's.

#### Thermal motion

An atom of mass m has U = Σ E·e·e*/(m·ω²), averaged over the mesh's wave vectors and summed over the branches, where E is a mode's energy with its zero-point part and e the atom's part of its eigenvector. These come from the learned potential's harmonic phonons, on a mesh of 12×10×6. A finite mesh misses a little of the longest waves' motion. At 300 K the distinct sites have the following, in Å², with B = 8π²U for the mean.

| Element and Wyckoff letter | x | y | z | Least U | Middle | Greatest | Mean U | B |
| --- | --- | --- | --- | --- | --- | --- | --- | --- |
| K e | 0.2939 | 0.1682 | 0.7291 | 0.0341 | 0.0520 | 0.0579 | 0.0480 | 3.79 |
| Br e | 0.4257 | 0.8632 | 0.6059 | 0.0294 | 0.0489 | 0.0580 | 0.0455 | 3.59 |
| Br e | 0.0892 | 0.2849 | 0.5081 | 0.0224 | 0.0304 | 0.0602 | 0.0377 | 2.98 |
| Br e | 0.5871 | 0.4030 | 0.6107 | 0.0231 | 0.0313 | 0.0389 | 0.0311 | 2.46 |
| Br e | 0.8580 | 0.0404 | 0.7639 | 0.0315 | 0.0419 | 0.0719 | 0.0484 | 3.83 |
| Lu e | 0.7478 | 0.4124 | 0.4356 | 0.0220 | 0.0299 | 0.0355 | 0.0291 | 2.30 |

| T (K) | Mean U of K | Mean U of Br | Mean U of Lu |
| --- | --- | --- | --- |
| 0 | 0.0053 | 0.0032 | 0.0017 |
| 100 | 0.0169 | 0.0140 | 0.0099 |
| 200 | 0.0323 | 0.0273 | 0.0195 |
| 300 | 0.0480 | 0.0407 | 0.0291 |
| 400 | 0.0638 | 0.0541 | 0.0388 |
| 600 | 0.0955 | 0.0811 | 0.0582 |
| 900 | 0.1431 | 0.1216 | 0.0872 |

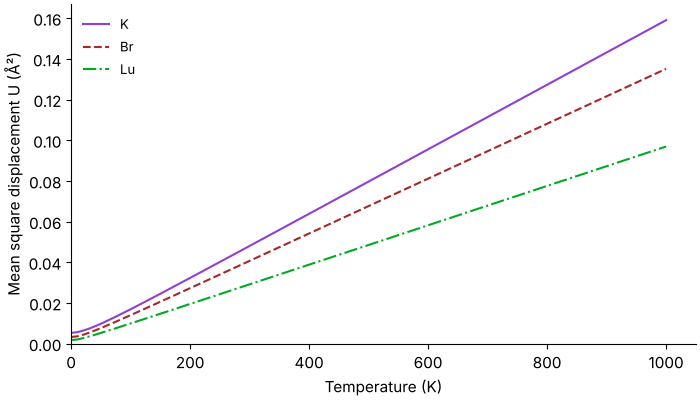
The harmonic mean square displacement along one direction in S7, averaged over directions and over each element's atoms. What remains at 0 K is zero-point motion.

#### The strongest X-ray line, worked through

For 0 1 1, d = 7.3004 Å, so 2θ = 12.11° and sin θ/λ = 0.0685 per Å. Each element's sum is over its atoms in the calculated cell of 24, and holds their phases and thermal factors.

| Element | f (electrons) | Sum, real part | Imaginary part |
| --- | --- | --- | --- |
| K | 17.67 | −0.261 | 0.000 |
| Br | 33.72 | 1.646 | 0.000 |
| Lu | 68.77 | 3.097 | 0.000 |

Adding f times each sum gives |F| = 263.8 electrons. The line's strength is |F|² times the number of equivalent reflections, 4, times the Lorentz and polarisation factor (1 + cos²2θ)/(sin²θ·cos θ) = 176.7. Neutrons have the same form without the factor 1 + cos²2θ.

#### Lines

From 2θ = 3.1° to 70°, 216 distinct reflections reach 1% of the strongest for X-rays or for neutrons. These are the 150 strongest. Reflections that overlap are listed apart.

| h k l | d (Å) | 2θ (°) | Equivalents | X-ray F (electrons) | X-ray strength (strongest = 100) | Neutron F (fm) | Neutron strength (strongest = 100) |
| --- | --- | --- | --- | --- | --- | --- | --- |
| 0 1 1 | 7.3004 | 12.11 | 4 | 263.8 | 100.0 | 32.6 | 100.0 |
| 0 0 2 | 7.2947 | 12.12 | 2 | 176.2 | 22.3 | 17.0 | 13.6 |
| 1 0 0 | 6.9181 | 12.79 | 2 | 58.6 | 2.2 | 11.6 | 5.7 |
| 0 1 2 | 5.5167 | 16.05 | 4 | 99.2 | 8.0 | 10.4 | 5.9 |
| 1 1 0 | 5.3483 | 16.56 | 4 | 123.0 | 11.5 | 11.2 | 6.4 |
| 1 0 −2 | 5.1241 | 17.29 | 2 | 214.7 | 16.0 | 26.2 | 16.1 |
| 1 1 −1 | 5.0730 | 17.47 | 4 | 112.4 | 8.6 | 14.6 | 9.7 |
| 1 1 1 | 4.9716 | 17.83 | 4 | 75.7 | 3.7 | 6.4 | 1.8 |
| 1 0 2 | 4.9214 | 18.01 | 2 | 220.0 | 15.5 | 26.6 | 15.3 |
| 1 1 −2 | 4.3789 | 20.26 | 4 | 96.8 | 4.7 | 11.4 | 4.5 |
| 0 2 2 | 3.6502 | 24.37 | 4 | 93.5 | 3.0 | 28.6 | 19.6 |
| 1 2 −1 | 3.5125 | 25.34 | 4 | 48.8 | 0.8 | 11.0 | 2.7 |
| 1 2 1 | 3.4783 | 25.59 | 4 | 323.0 | 32.2 | 50.1 | 54.9 |
| 2 0 0 | 3.4591 | 25.73 | 2 | 146.6 | 3.3 | 6.3 | 0.4 |
| 0 1 4 | 3.3476 | 26.61 | 4 | 133.4 | 5.0 | 16.4 | 5.5 |
| 1 0 −4 | 3.2815 | 27.15 | 2 | 513.7 | 35.9 | 89.0 | 77.3 |
| 1 2 −2 | 3.2556 | 27.37 | 4 | 104.1 | 2.9 | 32.7 | 20.5 |
| 1 2 2 | 3.2018 | 27.84 | 4 | 207.6 | 11.1 | 38.4 | 27.4 |
| 2 1 0 | 3.2002 | 27.86 | 4 | 176.3 | 8.0 | 39.3 | 28.8 |
| 0 2 3 | 3.1856 | 27.99 | 4 | 93.7 | 2.2 | 44.6 | 36.6 |
| 2 0 −2 | 3.1755 | 28.08 | 2 | 5.5 | 0.0 | 21.2 | 4.1 |
| 1 0 4 | 3.1740 | 28.09 | 2 | 120.8 | 1.8 | 54.9 | 27.6 |
| 2 1 −1 | 3.1506 | 28.30 | 4 | 25.4 | 0.2 | 27.7 | 13.8 |
| 2 1 1 | 3.1018 | 28.76 | 4 | 376.0 | 34.0 | 65.4 | 74.7 |
| 1 1 −4 | 3.0581 | 29.18 | 4 | 94.3 | 2.1 | 21.9 | 8.2 |
| 2 1 −2 | 2.9718 | 30.05 | 4 | 102.3 | 2.3 | 34.3 | 19.0 |
| 1 1 4 | 2.9705 | 30.06 | 4 | 184.3 | 7.4 | 42.8 | 29.4 |
| 1 2 −3 | 2.9231 | 30.56 | 4 | 118.2 | 3.0 | 36.9 | 21.3 |
| 2 1 2 | 2.8911 | 30.90 | 4 | 236.7 | 11.6 | 44.9 | 30.9 |
| 1 2 3 | 2.8649 | 31.19 | 4 | 148.2 | 4.4 | 26.5 | 10.6 |
| 2 2 0 | 2.6742 | 33.48 | 4 | 133.3 | 3.1 | 19.1 | 4.8 |
| 2 2 −1 | 2.6450 | 33.86 | 4 | 145.1 | 3.6 | 26.7 | 9.1 |
| 0 3 2 | 2.6227 | 34.16 | 4 | 135.1 | 3.0 | 13.0 | 2.1 |
| 2 2 1 | 2.6159 | 34.25 | 4 | 241.9 | 9.7 | 48.8 | 30.1 |
| 1 3 0 | 2.6039 | 34.41 | 4 | 395.4 | 25.6 | 68.4 | 58.6 |
| 1 1 −5 | 2.5958 | 34.53 | 4 | 302.6 | 14.9 | 52.1 | 33.8 |
| 2 0 −4 | 2.5620 | 34.99 | 2 | 109.9 | 1.0 | 27.7 | 4.7 |
| 1 3 1 | 2.5567 | 35.07 | 4 | 213.4 | 7.1 | 53.9 | 35.1 |
| 1 1 5 | 2.5285 | 35.47 | 4 | 179.1 | 4.9 | 22.4 | 5.9 |
| 2 2 2 | 2.4858 | 36.10 | 4 | 162.4 | 3.9 | 31.9 | 11.7 |
| 2 0 4 | 2.4607 | 36.48 | 2 | 82.5 | 0.5 | 23.5 | 3.1 |
| 2 1 −4 | 2.4514 | 36.63 | 4 | 182.6 | 4.8 | 31.6 | 11.1 |
| 1 3 2 | 2.4407 | 36.80 | 4 | 200.3 | 5.7 | 30.9 | 10.6 |
| 0 3 3 | 2.4335 | 36.91 | 4 | 125.5 | 2.2 | 30.5 | 10.2 |
| 0 0 6 | 2.4316 | 36.94 | 2 | 302.4 | 6.4 | 55.0 | 16.6 |
| 0 2 5 | 2.3993 | 37.45 | 4 | 281.2 | 10.7 | 48.8 | 25.5 |
| 2 2 −3 | 2.3748 | 37.85 | 4 | 193.2 | 4.9 | 25.0 | 6.6 |
| 1 0 −6 | 2.3235 | 38.72 | 2 | 353.9 | 7.9 | 71.9 | 26.0 |
| 2 2 3 | 2.3130 | 38.91 | 4 | 258.3 | 8.3 | 40.6 | 16.5 |
| 1 3 −3 | 2.3102 | 38.95 | 4 | 100.6 | 1.3 | 24.3 | 5.9 |
| 1 1 −6 | 2.2400 | 40.23 | 4 | 143.6 | 2.4 | 25.6 | 6.2 |
| 0 3 4 | 2.2263 | 40.49 | 4 | 192.8 | 4.2 | 22.2 | 4.6 |
| 2 1 −5 | 2.1974 | 41.04 | 4 | 143.1 | 2.3 | 27.6 | 6.9 |
| 1 1 6 | 2.1880 | 41.23 | 4 | 152.6 | 2.6 | 27.3 | 6.7 |
| 3 1 1 | 2.1863 | 41.26 | 4 | 111.2 | 1.4 | 17.8 | 2.8 |
| 3 0 2 | 2.1737 | 41.51 | 2 | 190.9 | 2.0 | 27.3 | 3.3 |
| 3 1 −2 | 2.1511 | 41.97 | 4 | 149.6 | 2.4 | 28.6 | 7.1 |
| 0 4 0 | 2.1080 | 42.87 | 2 | 189.9 | 1.8 | 34.1 | 4.9 |
| 0 2 6 | 2.1063 | 42.90 | 4 | 200.5 | 4.0 | 42.3 | 15.0 |
| 3 1 2 | 2.1049 | 42.93 | 4 | 189.6 | 3.6 | 40.6 | 13.8 |
| 2 3 2 | 2.0754 | 43.57 | 4 | 173.6 | 2.9 | 25.1 | 5.1 |
| 3 1 −3 | 2.0533 | 44.07 | 4 | 300.1 | 8.5 | 57.4 | 26.3 |
| 2 0 −6 | 2.0282 | 44.64 | 2 | 193.5 | 1.7 | 31.6 | 3.9 |
| 0 1 7 | 2.0233 | 44.76 | 4 | 158.7 | 2.3 | 19.7 | 3.0 |
| 1 4 0 | 2.0164 | 44.92 | 4 | 216.5 | 4.2 | 57.0 | 25.2 |
| 3 2 −1 | 2.0137 | 44.98 | 4 | 198.2 | 3.5 | 30.3 | 7.1 |
| 2 3 −3 | 2.0095 | 45.08 | 4 | 121.6 | 1.3 | 32.3 | 8.0 |
| 2 2 −5 | 2.0029 | 45.24 | 4 | 154.9 | 2.1 | 19.6 | 2.9 |
| 1 2 6 | 1.9957 | 45.41 | 4 | 173.5 | 2.7 | 37.9 | 10.9 |
| 3 2 1 | 1.9944 | 45.44 | 4 | 206.3 | 3.8 | 31.8 | 7.7 |
| 1 4 1 | 1.9943 | 45.44 | 4 | 279.9 | 6.9 | 54.5 | 22.6 |
| 3 1 3 | 1.9936 | 45.46 | 4 | 330.5 | 9.6 | 65.7 | 32.7 |
| 3 0 −4 | 1.9857 | 45.65 | 2 | 225.9 | 2.2 | 31.6 | 3.8 |
| 2 3 3 | 1.9716 | 46.00 | 4 | 93.9 | 0.8 | 24.2 | 4.3 |
| 2 2 5 | 1.9415 | 46.75 | 4 | 190.3 | 3.0 | 30.6 | 6.8 |
| 1 4 2 | 1.9377 | 46.85 | 4 | 125.3 | 1.3 | 22.0 | 3.5 |
| 3 1 −4 | 1.9328 | 46.97 | 4 | 163.3 | 2.2 | 43.5 | 13.6 |
| 3 2 2 | 1.9320 | 46.99 | 4 | 186.3 | 2.8 | 41.1 | 12.1 |
| 1 1 7 | 1.9218 | 47.26 | 4 | 101.8 | 0.8 | 21.3 | 3.2 |
| 2 1 6 | 1.9022 | 47.78 | 4 | 108.2 | 0.9 | 19.9 | 2.8 |
| 2 3 −4 | 1.8934 | 48.01 | 4 | 380.0 | 11.2 | 76.3 | 40.2 |
| 3 2 −3 | 1.8919 | 48.05 | 4 | 127.0 | 1.3 | 23.8 | 3.9 |
| 0 2 7 | 1.8684 | 48.70 | 4 | 141.9 | 1.5 | 30.6 | 6.3 |
| 3 1 4 | 1.8670 | 48.73 | 4 | 132.5 | 1.3 | 36.2 | 8.8 |
| 2 3 4 | 1.8514 | 49.17 | 4 | 22.8 | 0.0 | 32.9 | 7.2 |
| 0 3 6 | 1.8389 | 49.53 | 4 | 202.2 | 3.0 | 38.3 | 9.6 |
| 0 4 4 | 1.8251 | 49.93 | 4 | 199.5 | 2.8 | 53.6 | 18.6 |
| 0 0 8 | 1.8237 | 49.97 | 2 | 65.2 | 0.2 | 44.5 | 6.4 |
| 3 2 −4 | 1.7964 | 50.78 | 4 | 192.1 | 2.5 | 41.7 | 11.0 |
| 1 3 −6 | 1.7908 | 50.95 | 4 | 174.8 | 2.1 | 29.1 | 5.3 |
| 1 2 7 | 1.7875 | 51.05 | 4 | 351.8 | 8.4 | 75.8 | 35.8 |
| 3 3 0 | 1.7828 | 51.20 | 4 | 15.3 | 0.0 | 31.0 | 6.0 |
| 2 1 −7 | 1.7771 | 51.37 | 4 | 2.4 | 0.0 | 22.2 | 3.0 |
| 1 4 −4 | 1.7736 | 51.48 | 4 | 142.0 | 1.3 | 23.5 | 3.4 |
| 1 3 6 | 1.7639 | 51.79 | 4 | 178.1 | 2.1 | 29.7 | 5.4 |
| 2 3 5 | 1.7261 | 53.01 | 4 | 107.7 | 0.7 | 29.4 | 5.1 |
| 2 1 7 | 1.7174 | 53.30 | 4 | 304.2 | 5.7 | 63.7 | 23.5 |
| 0 4 5 | 1.7087 | 53.59 | 4 | 178.9 | 1.9 | 30.7 | 5.4 |
| 2 4 −3 | 1.6998 | 53.89 | 4 | 205.0 | 2.5 | 39.3 | 8.8 |
| 4 1 0 | 1.6943 | 54.09 | 4 | 176.2 | 1.8 | 51.9 | 15.3 |
| 3 3 −3 | 1.6910 | 54.20 | 4 | 82.2 | 0.4 | 22.1 | 2.8 |
| 0 3 7 | 1.6741 | 54.79 | 4 | 86.1 | 0.4 | 27.5 | 4.2 |
| 3 1 −6 | 1.6740 | 54.79 | 4 | 58.9 | 0.2 | 26.3 | 3.9 |
| 2 2 −7 | 1.6694 | 54.96 | 4 | 82.4 | 0.4 | 31.2 | 5.4 |
| 4 1 −2 | 1.6649 | 55.12 | 4 | 117.5 | 0.8 | 22.8 | 2.9 |
| 2 3 −6 | 1.6447 | 55.86 | 4 | 156.7 | 1.4 | 27.9 | 4.2 |
| 2 0 −8 | 1.6408 | 56.00 | 2 | 198.5 | 1.1 | 32.0 | 2.7 |
| 1 3 −7 | 1.6394 | 56.05 | 4 | 139.7 | 1.1 | 39.5 | 8.4 |
| 1 5 −1 | 1.6299 | 56.41 | 4 | 57.0 | 0.2 | 24.4 | 3.2 |
| 2 4 −4 | 1.6278 | 56.49 | 4 | 86.9 | 0.4 | 25.1 | 3.3 |
| 1 5 1 | 1.6264 | 56.54 | 4 | 119.1 | 0.8 | 25.6 | 3.5 |
| 4 1 −3 | 1.6200 | 56.78 | 4 | 198.1 | 2.1 | 48.9 | 12.6 |
| 3 1 6 | 1.6103 | 57.16 | 4 | 77.7 | 0.3 | 34.6 | 6.2 |
| 1 5 −2 | 1.6019 | 57.49 | 4 | 115.2 | 0.7 | 41.0 | 8.7 |
| 2 4 4 | 1.6009 | 57.52 | 4 | 80.4 | 0.3 | 25.2 | 3.3 |
| 0 4 6 | 1.5928 | 57.84 | 4 | 164.9 | 1.4 | 37.4 | 7.2 |
| 2 0 8 | 1.5870 | 58.08 | 2 | 223.0 | 1.3 | 38.1 | 3.7 |
| 4 2 −2 | 1.5753 | 58.55 | 4 | 165.6 | 1.4 | 40.1 | 8.1 |
| 2 1 8 | 1.5596 | 59.20 | 4 | 111.0 | 0.6 | 34.8 | 6.0 |
| 3 4 −1 | 1.5516 | 59.53 | 4 | 58.7 | 0.2 | 37.5 | 6.9 |
| 3 1 −7 | 1.5513 | 59.54 | 4 | 64.5 | 0.2 | 26.3 | 3.4 |
| 4 2 2 | 1.5509 | 59.56 | 4 | 126.5 | 0.8 | 29.8 | 4.3 |
| 2 4 −5 | 1.5466 | 59.74 | 4 | 230.4 | 2.5 | 49.1 | 11.7 |
| 4 2 −3 | 1.5371 | 60.15 | 4 | 225.0 | 2.4 | 45.4 | 9.9 |
| 2 4 5 | 1.5178 | 61.00 | 4 | 25.2 | 0.0 | 26.9 | 3.4 |
| 2 5 1 | 1.5050 | 61.57 | 4 | 172.5 | 1.3 | 30.2 | 4.2 |
| 4 2 3 | 1.5034 | 61.65 | 4 | 183.9 | 1.5 | 31.5 | 4.6 |
| 4 1 −5 | 1.4910 | 62.21 | 4 | 118.0 | 0.6 | 27.7 | 3.5 |
| 2 2 8 | 1.4852 | 62.48 | 4 | 127.1 | 0.7 | 27.7 | 3.5 |
| 2 5 2 | 1.4789 | 62.78 | 4 | 145.2 | 0.9 | 36.3 | 6.0 |
| 2 1 −9 | 1.4684 | 63.28 | 4 | 164.2 | 1.1 | 32.3 | 4.6 |
| 0 5 5 | 1.4601 | 63.68 | 4 | 151.8 | 0.9 | 35.7 | 5.6 |
| 2 5 3 | 1.4399 | 64.68 | 4 | 161.0 | 1.0 | 41.9 | 7.6 |
| 4 3 2 | 1.4343 | 64.97 | 4 | 184.1 | 1.3 | 36.8 | 5.8 |
| 1 5 5 | 1.4228 | 65.56 | 4 | 154.1 | 0.9 | 28.3 | 3.4 |
| 0 6 1 | 1.3988 | 66.83 | 4 | 95.0 | 0.3 | 30.8 | 3.9 |
| 4 3 3 | 1.3965 | 66.95 | 4 | 101.7 | 0.4 | 32.7 | 4.4 |
| 3 4 −5 | 1.3887 | 67.38 | 4 | 107.1 | 0.4 | 26.5 | 2.9 |
| 0 5 6 | 1.3857 | 67.54 | 4 | 111.8 | 0.5 | 30.2 | 3.7 |
| 0 6 2 | 1.3799 | 67.86 | 4 | 144.9 | 0.8 | 30.8 | 3.8 |
| 2 0 −10 | 1.3641 | 68.76 | 2 | 243.4 | 1.0 | 61.0 | 7.4 |
| 1 2 −10 | 1.3621 | 68.88 | 4 | 112.2 | 0.4 | 27.6 | 3.0 |
| 3 5 0 | 1.3612 | 68.93 | 4 | 125.3 | 0.5 | 31.0 | 3.8 |
| 1 4 −8 | 1.3606 | 68.97 | 4 | 105.9 | 0.4 | 33.2 | 4.4 |
| 3 5 −1 | 1.3583 | 69.09 | 4 | 110.1 | 0.4 | 27.4 | 3.0 |
| 1 5 6 | 1.3528 | 69.42 | 4 | 125.3 | 0.5 | 33.6 | 4.4 |
| 3 5 1 | 1.3524 | 69.44 | 4 | 150.3 | 0.8 | 38.1 | 5.7 |
| 4 3 4 | 1.3498 | 69.60 | 4 | 253.2 | 2.2 | 54.9 | 11.8 |
| 2 1 −10 | 1.3466 | 69.78 | 4 | 152.4 | 0.8 | 40.2 | 6.3 |
| 1 4 8 | 1.3447 | 69.90 | 4 | 82.9 | 0.2 | 26.6 | 2.7 |

### Limits

As a test, six supercells were drawn from the harmonic phonons' own distribution of displacements, with zero-point motion. This is the rms force that the harmonic constants miss in them, as a share of the whole, at the first of 100, 300 and 600 K where it passes 40%. A large share need not shift an element's mean frequency much.

| T (K) | All atoms of S7 | K | Br | Lu |
| --- | --- | --- | --- | --- |
| 300 | 32% | 50% | 31% | 27% |
| 600 | 43% | 58% | 42% | 39% |

Texture, absorption, anomalous scattering and diffuse scattering are left out. With the force constants interpolated between the supercell's own wave vectors, S7 has imaginary modes down to 0.29i THz, which are left out of any sum that meets them. At q = (−1/24, 1/24, −5/12) in the conventional cell's reciprocal axes, interpolation gives 0.29i THz, and a supercell that holds that wave vector gives 0.29 THz. So that mode is an artefact of the interpolation. In S7 43% of the rms force at 600 K isn't harmonic, so its values at that temperature and above are rough. For K in S7 50% of the rms force isn't harmonic at 300 K, so that element's motion is rough from there. No separate long-range electric term is added to the phonons, so the splitting of longitudinal from transverse optical modes is missing at Γ and rough near it.
